# Simulated properties of V2Fe5Te2S8, polymorph S605 (part 2 of 2)

The nominal charges in V2Fe5Te2S8 are V +5, Fe +2, Te -2 and S -2. A structure search gave the polymorphs and their orderings their names. “The learned potential” is the interatomic potential of that search. PET-MAD and PET-OMat are open learned potentials, and are named wherever they're used. Our DFT code, like VASP, is a plane-wave DFT code. These logs supplement a report on the compound, whose other calculations supply the inputs that aren't derived here.

## Surface energies, cleavage and equilibrium shape of V₂Fe₅Te₂S₈, polymorph S605

### Set-up

The slabs are cut from polymorph S605, as DFT relaxed it. Miller indices refer to the conventional P1 cell with a = 3.479, b = 6.072 and c = 28.823 Å, α = 86.8°, β = 89.8° and γ = 89.9°.

A face's energy γ is what it costs to make a unit of its area, found from a slab with two faces: γ = (E_slab − N e_crystal)/2A, where the slab has N atoms and A is the area of one side. It sets which faces a crystal shows, where it cleaves, and how much small particles or thin films pay for their surface.

The many faces and cuts are ranked first in PET-OMat, an open machine-learned potential trained on PBE and PBE+U, with the D3 dispersion correction added. D3 alone treats Fe as Cu. The faces tried are the lattice's densest planes and those whose planes of atoms lie furthest apart. Each is cut between every two planes of atoms, through a plane whose atoms can be shared between the two sides, and along the path that breaks the weakest bonds, which needn't be flat. Every slab has the crystal's own composition. The lowest cuts are relaxed with their middle held, first in their own symmetry and then after a random shake of 0.1 Å.

### The ranking in PET-OMat

| Face | Spacing of lattice planes (Å) | Widest empty space between planes of atoms (Å) | Faces of its kind, with their opposites |
| --- | --- | --- | --- |
| (001) | 28.78 | 2.92 | 2 |
| (010) | 6.06 | 0.48 | 2 |
| (011) | 6.00 | 0.41 | 2 |
| (0 1 −1) | 5.87 | 0.58 | 2 |
| (012) | 5.70 | 0.52 | 2 |
| (0 1 −2) | 5.48 | 0.71 | 2 |
| (013) | 5.26 | 0.69 | 2 |
| (0 1 −3) | 5.00 | 0.76 | 2 |
| (014) | 4.77 | 0.48 | 2 |
| (0 1 −4) | 4.51 | 0.45 | 2 |
| (100) | 3.48 | 1.64 | 2 |
| (1 0 10) | 2.22 | 0.86 | 2 |
| (1 0 −10) | 2.21 | 0.82 | 2 |
| (131) | 1.75 | 0.78 | 2 |

(131) gave no usable slab, being too large or rejected as below.

For the cuts that were relaxed the program returned the following, with energies in J/m². Each relaxation has at most 90 steps, and a shake is kept only if it gains over 0.02 J/m² and 4%. A result is rejected if an atom moves over 3 Å, atoms come too close, the slab swells by 2.4 Å or its surface energy falls below −0.03 J/m², which may also drop a real reconstruction. Broken bonds are counted for one surface cell, whose area is given. A bond's cutoff is put in the widest gap among that pair's distances in the crystal, between 1.15 and 1.4 times the shortest, which gives 3.07 Å for Fe–S, 3.61 Å for V–Fe, 3.01 Å for V–S and 3.69 Å for Te–Te.

| Face | Atoms | Area (Å²) | Like sides | Broken bonds | Largest move (Å) | As cut | Relaxed | Shaken |
| --- | --- | --- | --- | --- | --- | --- | --- | --- |
| (001) | 34 | 21.1 | no | none | 0.30 | 0.341 | 0.273 | 0.273 |
| (001) | 34 | 21.1 | no | none | 0.33 | 0.353 | 0.277 | 0.277 |
| (001) | 68 | 42.3 | no | 4 Te–Te | 1.80 | 0.702 | 0.467 | rejected |
| (001) | 68 | 42.3 | no | 4 Te–Te | 1.29 | 0.710 | 0.472 | 0.471 |
| (011) | 68 | 101.3 | no | 11 Fe–S, 4 V–S, 2 Te–Te | 2.50 | 1.111 | 0.571 | 0.504 |
| (0 1 −2) | 136 | 222.0 | no | 10 V–S, 3 V–Fe, 24 Fe–S, 4 Te–Te | 2.33 | 1.236 | 0.512 | 0.511 |
| (100) | 102 | 174.7 | no | 8 V–S, 20 Fe–S, 4 Te–Te | 2.43 | 1.261 | 0.548 | 0.545 |
| (012) | 136 | 213.2 | no | 24 Fe–S, 10 V–S, 2 V–Fe, 4 Te–Te | 2.20 | 1.302 | 0.594 | 0.551 |
| (013) | 136 | 231.1 | no | 26 Fe–S, 10 V–S, 2 V–Fe, 6 Te–Te | 2.26 | 1.342 | 0.563 | 0.544 |
| (0 1 −2) | 68 | 111.0 | no | 5 V–S, 2 V–Fe, 12 Fe–S, 2 Te–Te | 2.23 | 1.218 | 0.565 | 0.565 |
| (100) | 102 | 174.7 | no | 8 V–S, 20 Fe–S, 4 Te–Te | 1.81 | 1.259 | 0.569 | 0.569 |
| (014) | 136 | 254.9 | no | 11 V–S, 28 Fe–S, 2 V–Fe, 4 Te–Te | 2.96 | 1.233 | 0.577 | 0.577 |
| (013) | 136 | 231.1 | no | 26 Fe–S, 10 V–S, 2 V–Fe, 6 Te–Te | 2.30 | 1.353 | 0.579 (cut to 40 steps, as more were rejected) | 0.557 |
| (012) | 68 | 106.6 | no | 12 Fe–S, 5 V–S, 1 V–Fe, 2 Te–Te | 2.19 | 1.302 | 0.594 | 0.589 |
| (0 1 −3) | 136 | 243.2 | no | 7 Te–Te, 26 Fe–S, 10 V–S, 4 V–Fe | 2.27 | 1.194 | 0.595 | 0.594 |
| (0 1 −3) | 136 | 243.2 | no | 5 Te–Te, 26 Fe–S, 10 V–S, 4 V–Fe | 2.26 | 1.168 | 0.597 | 0.597 |
| (012) | 68 | 106.6 | no | 12 Fe–S, 5 V–S, 1 V–Fe, 2 Te–Te | 2.11 | 1.305 | 0.600 | 0.600 |
| (010) | 68 | 100.3 | no | 4 V–S, 10 Fe–S, 2 Te–Te | 0.79 | 1.052 | 0.602 | 0.603 |
| (0 1 −1) | 68 | 103.6 | no | 5 V–S, 12 Fe–S, 1 V–Fe, 2 Te–Te | 2.85 | 1.308 | 0.605 | 0.605 |
| (0 1 −1) | 68 | 103.6 | no | 12 Fe–S, 5 V–S, 1 V–Fe, 2 Te–Te | 2.28 | 1.312 | 0.619 | 0.619 |
| (011) | 68 | 101.3 | no | 5 V–S, 11 Fe–S, 2 Te–Te | 2.79 | 1.325 | 0.620 | 0.620 |
| (014) | 136 | 254.9 | no | 11 V–S, 28 Fe–S, 2 V–Fe, 4 Te–Te | 2.29 | 1.246 | 0.623 | 0.623 |
| (011) | 68 | 101.3 | no | 5 V–S, 11 Fe–S, 2 Te–Te | 2.84 | 1.379 | 0.628 | 0.628 |
| (013) | 136 | 231.1 | no | 26 Fe–S, 10 V–S, 2 V–Fe, 6 Te–Te | 2.27 | 1.345 | 0.632 | 0.632 |
| (013) | 68 | 115.6 | no | 5 V–S, 13 Fe–S, 1 V–Fe, 3 Te–Te | 2.12 | 1.334 | 0.635 | 0.635 |
| (014) | 68 | 127.4 | no | 14 Fe–S, 1 V–Fe, 5 V–S, 2 Te–Te | 2.13 | 1.222 | 0.636 | 0.636 |
| (011) | 136 | 202.6 | no | 5 Te–Te, 10 V–S, 22 Fe–S | 2.84 | 1.430 | 0.641 | 0.641 |
| (0 1 −2) | 136 | 222.0 | no | 24 Fe–S, 10 V–S, 4 Te–Te | 2.28 | 1.280 | 0.646 | 0.634 |
| (0 1 −2) | 68 | 111.0 | no | 12 Fe–S, 5 V–S, 2 Te–Te | 2.28 | 1.280 | 0.646 | 0.645 |
| (1 0 10) | 170 | 273.6 | no | 30 Fe–S, 4 V–Fe, 12 V–S, 6 Te–Te | 2.82 | 1.262 | 0.647 (cut to 40 steps, as more were rejected) | rejected |
| (1 0 −10) | 170 | 274.7 | no | 12 V–S, 4 V–Fe, 30 Fe–S, 6 Te–Te | 2.66 | 1.254 | 0.650 (cut to 40 steps, as more were rejected) | rejected |
| (0 1 −3) | 68 | 121.6 | no | 2 Te–Te, 13 Fe–S, 5 V–S, 2 V–Fe | 2.26 | 1.141 | 0.655 | 0.655 |
| (1 0 10) | 170 | 273.6 | no | 30 Fe–S, 4 V–Fe, 12 V–S, 6 Te–Te | 2.76 | 1.257 | 0.656 (cut to 40 steps, as more were rejected) | rejected |
| (0 1 −3) | 68 | 121.6 | no | 13 Fe–S, 5 V–S, 2 V–Fe, 3 Te–Te | 2.17 | 1.196 | 0.661 | 0.661 |
| (0 1 −1) | 68 | 103.6 | no | 4 V–S, 10 Fe–S, 2 Te–Te | 0.72 | 1.045 | 0.664 | 0.663 |
| (014) | 68 | 127.4 | no | 5 V–S, 2 V–Fe, 15 Fe–S, 3 Te–Te | 2.36 | 1.250 | 0.676 | 0.675 |
| (010) | 68 | 100.3 | no | 2 Te–Te, 11 Fe–S, 5 V–S | 2.08 | 1.270 | 0.680 | rejected |
| (010) | 68 | 100.3 | no | 2 Te–Te, 11 Fe–S, 5 V–S | 2.25 | 1.292 | 0.709 (cut to 40 steps, as more were rejected) | rejected |
| (0 1 −4) | 136 | 269.5 | no | 11 V–S, 28 Fe–S, 6 Te–Te, 4 V–Fe | 2.09 | 1.192 | 0.722 (cut to 40 steps, as more were rejected) | rejected |
| (0 1 −4) | 136 | 269.5 | no | 11 V–S, 28 Fe–S, 6 Te–Te, 4 V–Fe | 2.52 | 1.205 | 0.722 | 0.722 |
| (010) | 68 | 100.3 | no | 4 V–S, 11 Fe–S, 2 Te–Te | 2.10 | 1.152 | 0.725 | 0.726 |
| (011) | 68 | 101.3 | no | 4 V–S, 10 Fe–S, 2 Te–Te | 2.14 | 1.073 | 0.743 | 0.743 |
| (0 1 −4) | 68 | 134.7 | no | 14 Fe–S, 3 Te–Te, 2 V–Fe, 5 V–S | 1.57 | 1.179 | 0.748 | 0.748 |
| (0 1 −4) | 68 | 134.7 | no | 14 Fe–S, 3 Te–Te, 5 V–S, 2 V–Fe | 1.58 | 1.196 | 0.767 | 0.767 |
| (1 0 −10) | 170 | 274.7 | no | 8 V–S, 1 V–Fe, 29 Fe–S, 4 Te–Te | 2.19 | 1.119 | 0.790 | 0.790 |
| (0 1 −1) | 68 | 103.6 | no | 4 V–S, 11 Fe–S, 2 Te–Te | 2.13 | 1.147 | 0.791 | 0.792 |
| (012) | 68 | 106.6 | no | 4 V–S, 11 Fe–S, 2 Te–Te | 0.79 | 1.119 | 0.880 | 0.880 |

A face's best cut is its lowest, though a tie within 5% goes to one with like sides, and then to the one with fewest atoms. The whole ranking took 19 minutes on a machine with 16 CPU cores.

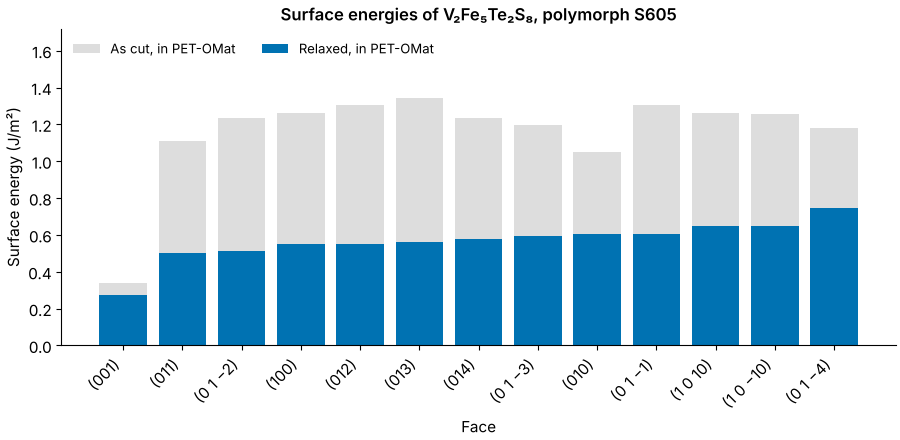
The energy of each face's best cut, before and after relaxing in PET-OMat.

### The equilibrium shape

By Wulff's construction, the shape of least surface energy for its volume has each face at a distance from the centre in proportion to its γ. A face whose plane lies outside the others' doesn't appear. Where a slab's sides differ, both get their mean energy.

| Face | γ (J/m²) | Share of the area |
| --- | --- | --- |
| (001) | 0.273 | 46% |
| (011) | 0.504 | 19% |
| (0 1 −2) | 0.512 | 10% |
| (100) | 0.548 | 25% |
| (012) | 0.551 | none |
| (013) | 0.563 | none |
| (014) | 0.577 | none |
| (0 1 −3) | 0.595 | none |
| (010) | 0.602 | none |
| (0 1 −1) | 0.605 | none |
| (1 0 10) | 0.647 | none |
| (1 0 −10) | 0.650 | none |
| (0 1 −4) | 0.748 | none |

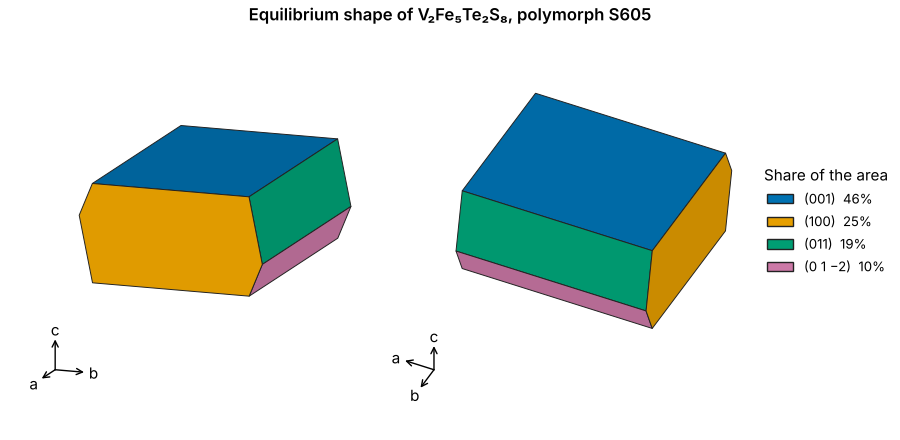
The equilibrium shape by Wulff's construction from PET-OMat's surface energies, seen from two directions. Faces that symmetry makes equal share a colour with their opposites, and the arrows are the cell's edges. It lacks (131), which gave no usable slab.

The mean over the area is Σ share × γ = 0.409 J/m², and the faces' spread about it is 31% of that. With the distances in units of γ, the shape has an area of 4.301 and a volume of 0.5863, so its shape factor A/V^(2/3) is 6.14, against (36π)^(1/3) = 4.84 for a sphere. The crystal has 17.88 Å³ an atom, so a particle whose volume is that of a cube of side L has a surface energy per atom of 25.52 meV/Å² × 6.14 × 17.88 Å³/L, which is 56 meV for 5 nm, 14 meV for 20 nm and 3 meV for 100 nm.

### The slabs' thickness

Low cuts with no value in DFT are relaxed again in PET-OMat, and then with more repeats and a deeper skin of free atoms. They aren't shaken, so they can lie above the ranking's values. It returned:

| Face | Atoms | Thickness (Å) | Energy (eV) | Crystal's energy per atom (eV) | γ (J/m²) |
| --- | --- | --- | --- | --- | --- |
| (001) | 34 | 25.86 | −222.7725 | −6.573265 | 0.2725 |

### Result

No slab was finished in DFT. In PET-OMat the lowest face is (001) at 0.27 J/m². Its cut breaks no bond of the crystal's first shells. Making two such faces takes 2γ = 0.55 J/m², or 34 meV/Å². In PET-OMat the 13 faces run from 0.27 to 0.75 J/m².

By PET-OMat's energies the equilibrium crystal has the most area on (001) (46% of its area), (100) (25%) and (011) (19%), with a mean of 0.41 J/m².

### Limits

The faces are clean, in vacuum and at 0 K, and have the crystal's own composition. A rearrangement that one shake missed, a reconstruction in a larger cell, another termination or adsorbed molecules could lower them. The shape lacks (131), which gave no usable slab and might take a share of it. In PET-OMat an atom moves over 2 Å on (011), (0 1 −2), (100), (012), (013), (014), (0 1 −3), (0 1 −1), (1 0 10) and (1 0 −10), which may be a reaction. DFT didn't check that, and the ranking depends on it. (001) has no DFT value, since its run didn't finish. PET-OMat's values have no error bar, and it has no explicit spins, though this crystal is a magnet. In PET-OMat the crystal itself gains by a distortion that fits the cell of (001), (011), (100), (010), (0 1 −1), (1 0 10), (1 0 −10) and (0 1 −4), enough to make over a tenth of those energies.

Further known sources of error: forms, sites, paths or phases that the search missed.

## Adsorption of small molecules on V₂Fe₅Te₂S₈, polymorph S605

### Set-up

The slabs are cut from polymorph S605, as DFT relaxed it. Its indices are those of the surface energies.

The adsorption energy is E = E_both − E_slab − E_molecule, which is negative where the molecule binds. It bears on how the crystal takes to air, and on its use as a sensor or a catalyst.

The face is (001), on its best cut, which breaks no bond. It is the upper side of the (001) slab, whose other side differs and isn't searched. It is in a slab of 136 atoms whose surface cell is 6.96 by 12.14 Å at 89.9°, with one molecule in it. The sites are searched in PET-MAD, an open machine-learned potential trained on r²SCAN, with the D3 dispersion correction added. D3 alone treats Fe as Cu. In each try the molecule is turned at random, lowered at a random place until it touches, and relaxed together with 16 of the slab's atoms. Those over 4 Å under the top are held. So are the magnetic atoms and their nearest neighbours, out to 1.15 times each one's shortest distance, where PET-OMat had relaxed them, since PET-MAD has no spin. Any binding to them is therefore unsure, in either direction. Water is also started split, as OH and H. A molecule counts as split if its own bonds have changed. After each try the molecule is taken away and the face relaxed again. If that lies over 0.05 eV under the clean face, the molecule has also set off a change of the face, and E_slab is the changed face's energy. A try doesn't count if it gains over 6 eV, if it only swaps an H with the slab, or if the molecule or a piece of it ends over 4.5 Å from the slab.

### The search

PET-MAD returned −867.5824 eV for the clean slab, and the following for the molecules alone.

| Molecule | Energy (eV) | Bonds (Å) |
| --- | --- | --- |
| H₂O | −15.3019 | O–H 0.96, O–H 0.96 |
| CO₂ | −24.7570 | C–O 1.16, C–O 1.16 |
| CO | −16.0395 | O–C 1.13 |
| NH₃ | −20.7768 | N–H 1.01, N–H 1.01, N–H 1.01 |

#### H₂O

The contacts are the shortest distance from each of the molecule's elements to the slab, and name the molecule's atom first. The height is its mean above the face's outermost atom.

| Started | Ended | Energy (eV) | E_slab (eV) | Adsorption energy (eV) | Its bonds (Å) | Closest contacts (Å) | Height (Å) | Face's largest move (Å) | Counts |
| --- | --- | --- | --- | --- | --- | --- | --- | --- | --- |
| whole | whole | −883.2892 | −867.6685 | −0.319 | O–H 0.96, O–H 0.96 | H–Te 2.91, O–Te 3.24 | 2.70 | 0.96 | yes |
| whole | whole | −883.2825 | −867.6669 | −0.314 | O–H 0.96, O–H 0.96 | H–Te 2.80, O–Te 3.29 | 2.69 | 0.92 | yes |
| whole | whole | −883.1947 | −867.5824 | −0.310 | O–H 0.96, O–H 0.96 | H–Te 2.91, O–Te 3.30 | 2.86 | 0.22 | yes |
| whole | whole | −883.2563 | −867.6640 | −0.290 | O–H 0.96, O–H 0.96 | O–Te 3.14, H–Te 3.33 | 2.95 | 1.06 | yes |
| whole | whole | −883.1666 | −867.5824 | −0.282 | O–H 0.96, O–H 0.96 | O–Te 3.25, H–Te 3.70 | 3.17 | 0.13 | yes |
| whole | whole | −883.1861 | −867.6678 | −0.216 | O–H 0.96, O–H 0.96 | O–Te 3.34, H–Te 3.35 | 2.96 | 0.31 | yes |
| whole | whole | −883.0971 | −867.5824 | −0.213 | O–H 0.96, O–H 0.96 | O–Te 3.11, H–Te 3.29 | 3.14 | 0.09 | yes |
| split | split | −881.8332 | −867.6672 | 1.136 | O–H 0.96 | H–Te 1.81, O–Te 2.07 | 0.52 | 0.94 | yes |
| split | split | −881.8331 | −867.6675 | 1.136 | O–H 0.96 | H–Te 1.81, O–Te 2.08 | 0.51 | 0.90 | yes |
| split | split | −881.8092 | −867.6647 | 1.157 | O–H 0.97 | H–Te 1.87, O–Te 2.05 | 1.02 | 0.99 | yes |
| split | split | −881.6546 | −867.5824 | 1.230 | O–H 0.96 | H–Te 1.70, O–Te 2.08 | 1.92 | 1.14 | yes |
| split | split | −881.7013 | −867.6668 | 1.267 | O–H 0.96 | H–Te 1.87, O–Te 2.08 | 0.51 | 1.06 | yes |
| split | split | −881.7002 | −867.6684 | 1.270 | O–H 0.96 | H–Te 1.87, O–Te 2.08 | 0.51 | 1.05 | yes |
| split | split | −881.5133 | −867.5824 | 1.371 | O–H 0.96 | H–Te 1.85, O–Te 2.08 | 0.51 | 0.25 | yes |

#### CO₂

| Started | Ended | Energy (eV) | E_slab (eV) | Adsorption energy (eV) | Its bonds (Å) | Closest contacts (Å) | Height (Å) | Face's largest move (Å) | Counts |
| --- | --- | --- | --- | --- | --- | --- | --- | --- | --- |
| whole | whole | −892.7163 | −867.5824 | −0.377 | C–O 1.16, C–O 1.16 | C–Te 3.52, O–Te 3.58 | 3.04 | 0.12 | yes |
| whole | whole | −892.7034 | −867.5824 | −0.364 | C–O 1.16, C–O 1.16 | C–Te 3.58, O–Te 3.63 | 3.23 | 0.09 | yes |
| whole | whole | −892.6957 | −867.5824 | −0.356 | C–O 1.16, C–O 1.16 | C–Te 3.63, O–Te 3.78 | 3.39 | 0.15 | yes |
| whole | whole | −892.6838 | −867.5824 | −0.344 | C–O 1.16, C–O 1.16 | C–Te 3.57, O–Te 3.72 | 3.47 | 0.09 | yes |
| whole | whole | −892.6759 | −867.5824 | −0.336 | C–O 1.16, C–O 1.16 | C–Te 3.61, O–Te 3.63 | 3.36 | 0.08 | yes |
| whole | whole | −892.6757 | −867.5824 | −0.336 | C–O 1.16, C–O 1.16 | C–Te 3.59, O–Te 3.66 | 3.38 | 0.04 | yes |
| whole | whole | −892.6464 | −867.5824 | −0.307 | C–O 1.16, C–O 1.16 | C–Te 3.54, O–Te 3.61 | 3.50 | 0.06 | yes |

#### CO

| Started | Ended | Energy (eV) | E_slab (eV) | Adsorption energy (eV) | Its bonds (Å) | Closest contacts (Å) | Height (Å) | Face's largest move (Å) | Counts |
| --- | --- | --- | --- | --- | --- | --- | --- | --- | --- |
| whole | whole | −883.8479 | −867.6677 | −0.141 | O–C 1.13 | C–Te 3.49, O–Te 3.71 | 3.13 | 0.96 | yes |
| whole | whole | −883.7533 | −867.5824 | −0.131 | O–C 1.13 | C–Te 3.68, O–Te 3.78 | 3.16 | 0.07 | yes |
| whole | whole | −883.7432 | −867.5824 | −0.121 | O–C 1.13 | C–Te 3.47, O–Te 3.76 | 3.11 | 0.14 | yes |
| whole | whole | −883.7404 | −867.5824 | −0.119 | O–C 1.13 | C–Te 3.49, O–Te 3.88 | 3.32 | 0.08 | yes |
| whole | whole | −883.7386 | −867.5824 | −0.117 | O–C 1.13 | C–Te 3.34, O–Te 3.75 | 3.27 | 0.10 | yes |
| whole | whole | −883.7212 | −867.5824 | −0.099 | O–C 1.13 | C–Te 3.53, O–Te 3.82 | 3.55 | 0.06 | yes |
| whole | whole | −883.7001 | −867.5824 | −0.078 | O–C 1.13 | C–Te 3.45, O–Te 3.73 | 3.53 | 0.05 | yes |

#### NH₃

| Started | Ended | Energy (eV) | E_slab (eV) | Adsorption energy (eV) | Its bonds (Å) | Closest contacts (Å) | Height (Å) | Face's largest move (Å) | Counts |
| --- | --- | --- | --- | --- | --- | --- | --- | --- | --- |
| whole | whole | −888.8174 | −867.6638 | −0.377 | N–H 1.01, N–H 1.01, N–H 1.01 | N–Te 3.11, H–Te 3.32 | 2.96 | 0.88 | yes |
| whole | whole | −888.8183 | −867.6655 | −0.376 | N–H 1.01, N–H 1.01, N–H 1.01 | N–Te 3.12, H–Te 3.42 | 3.00 | 0.86 | yes |
| whole | whole | −888.7316 | −867.5824 | −0.372 | N–H 1.01, N–H 1.01, N–H 1.01 | H–Te 3.15, N–Te 3.25 | 2.93 | 0.45 | yes |
| whole | whole | −888.8107 | −867.6660 | −0.368 | N–H 1.01, N–H 1.01, N–H 1.01 | H–Te 3.10, N–Te 3.19 | 2.89 | 0.86 | yes |
| whole | whole | −888.7187 | −867.5824 | −0.359 | N–H 1.01, N–H 1.01, N–H 1.01 | N–Te 3.07, H–Te 3.30 | 2.96 | 0.29 | yes |
| whole | whole | −888.7708 | −867.6626 | −0.331 | N–H 1.01, N–H 1.01, N–H 1.01 | N–Te 3.11, H–Te 3.19 | 3.00 | 0.83 | yes |
| whole | whole | −888.6790 | −867.5824 | −0.320 | N–H 1.01, N–H 1.01, N–H 1.01 | N–Te 3.06, H–Te 3.42 | 3.27 | 0.07 | yes |

For the most strongly bound try, CO₂, E = −892.7163 − (−867.5824) − (−24.7570) = −0.377 eV. The whole search took 8 minutes on a machine with 60 CPU cores.

### Result

| Molecule | PET-MAD (eV) | Closest contacts (Å) |
| --- | --- | --- |
| CO₂ | −0.38 | C–Te 3.52, O–Te 3.58 |
| NH₃ | −0.38 | N–Te 3.11, H–Te 3.32 |
| H₂O | −0.32 | H–Te 2.91, O–Te 3.24 |
| CO | −0.14 | C–Te 3.49, O–Te 3.71 |
| H₂O, split | 1.14 | H–Te 1.81, O–Te 2.07 |

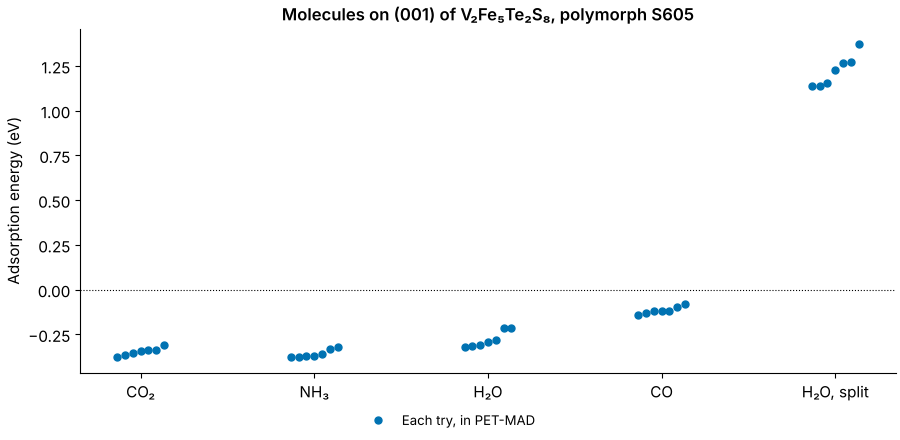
The adsorption energy at the end of each try that counts. Below zero the molecule is bound.

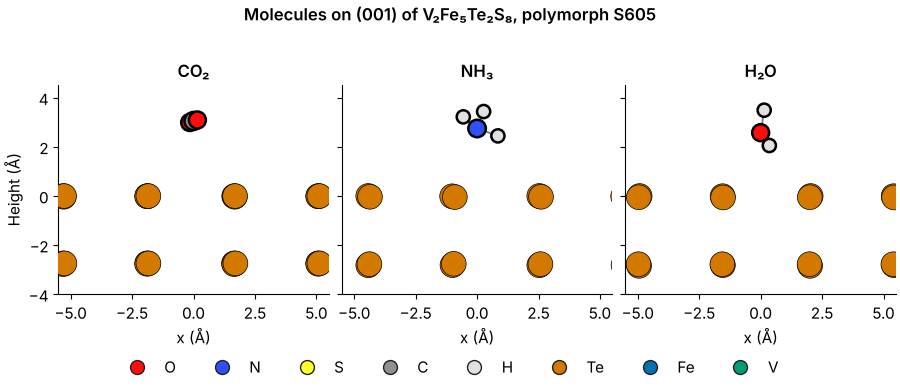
The geometries of the most strongly bound molecules in PET-MAD, seen along y, with a slice of the slab 7.2 Å deep. The molecule's atoms have heavy outlines and are drawn in front, and heights are from the face's outermost atom, which can lie outside the slice.

### Limits

These are static energies at 0 K for one molecule in each cell, with no zero-point energy or entropy. No barrier to splitting was calculated, and a search from random starts can miss the lowest site. Molecules with a spin, such as O₂, were left out, as PET-MAD has none. CO₂ was only started straight, and its lowest try stayed nearly so. Bent and bonded to the face, it might bind far more strongly. No try has a value in DFT, so these have no error bar.
